# Simulated properties of Fr3Pd5, polymorph S3

Fr3Pd5 is treated as an alloy, with no charges. A structure search gave the polymorphs and their orderings their names. PET-MAD and PET-OMat are open learned potentials, and are named wherever they're used. These logs supplement a report on the compound, whose other calculations supply the inputs that aren't derived here.

S3, an ordered state, as partly relaxed in r²SCAN+rVV10 with no U, in fractional coordinates:
P1; a 4.532, b 18.484, c 21.768, α 79.7, β 89.9, γ 83.1
Fr 0.653 0.417 0.681
Fr 0.918 0.932 0.650
Fr 0.791 0.160 0.526
Fr 0.407 0.971 0.909
Fr 0.194 0.379 0.422
Fr 0.279 0.197 0.785
Fr 0.318 0.084 0.348
Fr 0.581 0.599 0.315
Fr 0.458 0.829 0.193
Fr 0.076 0.636 0.576
Fr 0.859 0.045 0.088
Fr 0.948 0.863 0.453
Fr 0.991 0.750 0.015
Fr 0.246 0.265 0.982
Fr 0.122 0.494 0.858
Fr 0.745 0.302 0.243
Fr 0.529 0.711 0.754
Fr 0.617 0.529 0.118
Pd 0.753 0.235 0.645
Pd 0.360 0.028 0.735
Pd 0.696 0.356 0.553
Pd 0.432 0.889 0.790
Pd 0.824 0.095 0.701
Pd 0.291 0.155 0.652
Pd 0.962 0.831 0.836
Pd 0.157 0.437 0.548
Pd 0.225 0.296 0.599
Pd 0.891 0.972 0.786
Pd 0.422 0.902 0.311
Pd 0.028 0.697 0.402
Pd 0.364 0.023 0.219
Pd 0.098 0.558 0.458
Pd 0.493 0.762 0.368
Pd 0.960 0.823 0.320
Pd 0.627 0.498 0.504
Pd 0.824 0.104 0.215
Pd 0.893 0.964 0.267
Pd 0.558 0.640 0.454
Pd 0.089 0.569 0.978
Pd 0.695 0.363 0.067
Pd 0.031 0.690 0.887
Pd 0.764 0.225 0.125
Pd 0.160 0.429 0.034
Pd 0.628 0.489 0.984
Pd 0.295 0.165 0.170
Pd 0.492 0.772 0.884
Pd 0.560 0.630 0.933
Pd 0.224 0.306 0.120
Fr has 12 to 15 neighbours at 3.11–4.94 Å (uncounted ones from 4.00); Pd has 9 to 12 neighbours at 2.60–4.20 Å.

A calculation below may use another cell or other axes, or relax the structure again.

## Thermal expansion and heat capacity of polymorph S3

The potential here is PET-MAD (pet-mad-s v1.6.0), an open one that learned r²SCAN and covers these elements. It has no spin–orbit coupling, and no bar covers that. Fr is given a mass of 223.02, and the heat and damage of radioactive decay are left out.

A harmonic crystal doesn't expand. A real one does because its frequencies change with strain, so that straining it can lower the phonons' free energy at the cost of some elastic energy. Two routes are taken. The first expands to first order about the static structure, which gives every direction. The second finds the least of the free energy over several volumes, which also gives the bulk modulus against temperature, but it keeps the static shape of the cell at each volume. Neither includes the change of frequency that the phonons' own amplitudes bring.

### Polymorph S3

The structure (P1, 48 atoms) was taken from DFT and relaxed again in PET-MAD, since phonons need a structure at rest in the forces that are used. Its volume went from 37.100 to 38.045 Å³ per atom, a change of 2.5%, and the furthest that an atom moved within the cell was 0.117 Å. The conventional cell is then a = 4.551, b = 18.843 and c = 21.897 Å, with α = 78.5°, β = 90.0° and γ = 83.1°.

The force constants come from moving each of the 16 atoms of the primitive cell by ±0.02 Å along three axes, in a supercell of 144 atoms whose shortest repeat is 18.6 Å. On a mesh of 18×8×6 wave vectors, which avoids Γ, the frequencies reach 6.83 THz and average 2.89 THz. The lowest is 0.08 THz, so none is imaginary.

The mesh's modes are spread as follows, per atom of the crystal. Each mode is divided among the elements by their shares of its kinetic energy.

| Frequency (THz) | All | Pd | Fr |
| --- | --- | --- | --- |
| 0.00 to 0.23 | 0.0029 | 0.0012 | 0.0017 |
| 0.23 to 0.46 | 0.0204 | 0.0083 | 0.0121 |
| 0.46 to 0.68 | 0.0580 | 0.0190 | 0.0390 |
| 0.68 to 0.91 | 0.1865 | 0.0278 | 0.1587 |
| 0.91 to 1.14 | 0.2494 | 0.0553 | 0.1942 |
| 1.14 to 1.37 | 0.2483 | 0.0517 | 0.1966 |
| 1.37 to 1.59 | 0.1985 | 0.0503 | 0.1482 |
| 1.59 to 1.82 | 0.1986 | 0.0622 | 0.1364 |
| 1.82 to 2.05 | 0.1522 | 0.0710 | 0.0812 |
| 2.05 to 2.28 | 0.1298 | 0.0713 | 0.0585 |
| 2.28 to 2.50 | 0.0661 | 0.0505 | 0.0156 |
| 2.50 to 2.73 | 0.0978 | 0.0873 | 0.0105 |
| 2.73 to 2.96 | 0.2624 | 0.2114 | 0.0510 |
| 2.96 to 3.19 | 0.0596 | 0.0452 | 0.0144 |
| 3.19 to 3.41 | 0.0720 | 0.0700 | 0.0021 |
| 3.41 to 3.64 | 0.0506 | 0.0491 | 0.0015 |
| 3.64 to 3.87 | 0.0810 | 0.0800 | 0.0010 |
| 3.87 to 4.10 | 0.1136 | 0.1128 | 0.0007 |
| 4.10 to 4.32 | 0.0762 | 0.0758 | 0.0004 |
| 4.32 to 4.55 | 0.0671 | 0.0668 | 0.0003 |
| 4.55 to 4.78 | 0.0671 | 0.0669 | 0.0003 |
| 4.78 to 5.01 | 0.0561 | 0.0560 | 0.0001 |
| 5.01 to 5.23 | 0.0527 | 0.0525 | 0.0001 |
| 5.23 to 5.46 | 0.0093 | 0.0092 | 0.0000 |
| 5.46 to 5.69 | 0.0162 | 0.0161 | 0.0001 |
| 5.69 to 5.92 | 0.0278 | 0.0277 | 0.0001 |
| 5.92 to 6.14 | 0.0631 | 0.0630 | 0.0001 |
| 6.14 to 6.37 | 0.1318 | 0.1317 | 0.0001 |
| 6.37 to 6.60 | 0.0945 | 0.0944 | 0.0000 |
| 6.60 to 6.83 | 0.0903 | 0.0902 | 0.0001 |

#### Heat capacity and entropy

With x = hν/kT, a mode adds k·x²eˣ/(eˣ − 1)² to the heat capacity, k[x/(eˣ − 1) − ln(1 − e⁻ˣ)] to the entropy, and hν/2 + kT ln(1 − e⁻ˣ) to the free energy. These are averaged over the mesh, and given per atom. The mean square frequency is 11.72 THz², which corresponds to a Debye temperature of (h/k)·√(5⟨ν²⟩/3) = 212 K.

| T (K) | Free energy (meV) | Energy (meV) | Entropy (k) | Cv (k) | Cv (J/(g K)) |
| --- | --- | --- | --- | --- | --- |
| 0 | 17.95 | 17.95 | 0.0000 | 0.0000 | 0.0000 |
| 30 | 17.30 | 19.19 | 0.7306 | 1.1457 | 0.0634 |
| 40 | 16.51 | 20.33 | 1.1092 | 1.4887 | 0.0824 |
| 50 | 15.39 | 21.73 | 1.4717 | 1.7599 | 0.0975 |
| 75 | 11.33 | 26.07 | 2.2810 | 2.2199 | 0.1229 |
| 100 | 5.66 | 31.16 | 2.9591 | 2.4830 | 0.1375 |
| 125 | −1.35 | 36.69 | 3.5313 | 2.6388 | 0.1461 |
| 150 | −9.50 | 42.49 | 4.0217 | 2.7359 | 0.1515 |
| 200 | −28.63 | 54.53 | 4.8254 | 2.8431 | 0.1574 |
| 250 | −50.85 | 66.91 | 5.4662 | 2.8968 | 0.1604 |
| 300 | −75.58 | 79.46 | 5.9972 | 2.9272 | 0.1621 |
| 350 | −102.42 | 92.12 | 6.4500 | 2.9460 | 0.1631 |
| 400 | −131.07 | 104.84 | 6.8442 | 2.9583 | 0.1638 |
| 450 | −161.33 | 117.61 | 7.1932 | 2.9669 | 0.1643 |
| 500 | −193.01 | 130.41 | 7.5061 | 2.9731 | 0.1646 |
| 600 | −260.10 | 156.06 | 8.0490 | 2.9811 | 0.1651 |
| 700 | −331.49 | 181.78 | 8.5089 | 2.9860 | 0.1654 |
| 800 | −406.57 | 207.52 | 8.9078 | 2.9892 | 0.1655 |
| 900 | −484.88 | 233.29 | 9.2601 | 2.9914 | 0.1657 |
| 1000 | −566.06 | 259.08 | 9.5753 | 2.9930 | 0.1657 |

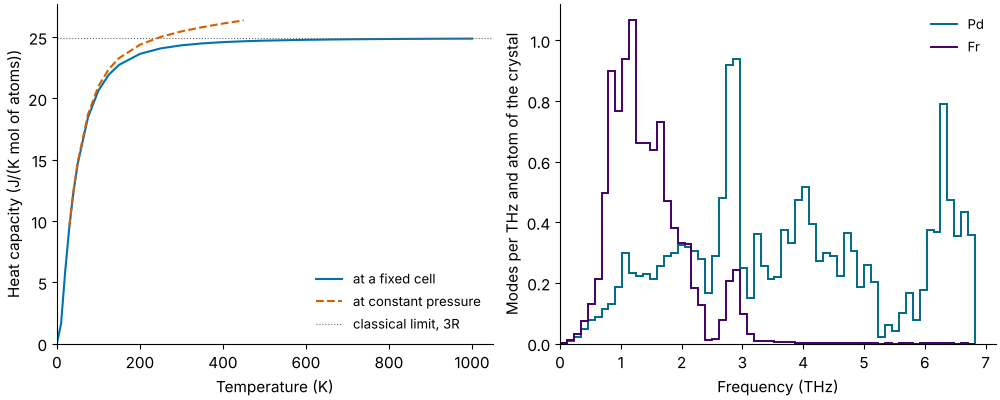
The lattice's heat capacity in S3 (left), and the density of the phonons from which it comes, divided among the elements by their shares of each mode's kinetic energy (right). The curve at constant pressure ends before the strain from warming passes 1.7% in the mean or 3% in one direction.

#### Stiffness

The cell was strained by ±0.6% in each of the six Voigt directions, with shears as engineering strains, and its atoms were relaxed each time. x, y and z are the Cartesian axes in which the conventional cell's unit vectors are a = (1.000, 0.001, −0.002), b = (0.120, 0.993, 0.009), c = (0.001, 0.192, 0.981). Stresses are in GPa, and positive in tension.

| Strain | xx | yy | zz | yz | xz | xy | Energy (meV/atom) | Largest shift (Å) |
| --- | --- | --- | --- | --- | --- | --- | --- | --- |
| +xx | 0.461 | 0.113 | 0.055 | −0.064 | −0.001 | 0.000 | 0.331 | 0.013 |
| −xx | −0.476 | −0.119 | −0.057 | 0.067 | 0.001 | 0.000 | 0.337 | 0.015 |
| +yy | 0.114 | 0.276 | 0.131 | −0.152 | 0.000 | 0.000 | 0.198 | 0.024 |
| −yy | −0.118 | −0.280 | −0.138 | 0.155 | 0.000 | 0.000 | 0.200 | 0.025 |
| +zz | 0.055 | 0.130 | 0.124 | −0.029 | −0.002 | −0.001 | 0.089 | 0.022 |
| −zz | −0.057 | −0.138 | −0.130 | 0.027 | 0.001 | 0.001 | 0.092 | 0.022 |
| +yz | −0.066 | −0.153 | −0.029 | 0.131 | 0.000 | −0.001 | 0.094 | 0.010 |
| −yz | 0.065 | 0.154 | 0.026 | −0.134 | 0.000 | 0.001 | 0.095 | 0.010 |
| +xz | −0.002 | −0.001 | −0.002 | −0.001 | 0.076 | −0.056 | 0.054 | 0.014 |
| −xz | 0.000 | 0.000 | 0.001 | −0.001 | −0.076 | 0.056 | 0.054 | 0.014 |
| +xy | −0.002 | 0.001 | −0.001 | −0.002 | −0.056 | 0.133 | 0.095 | 0.006 |
| −xy | −0.002 | 0.001 | 0.000 | −0.001 | 0.056 | −0.133 | 0.095 | 0.006 |

Each column of the stiffness is the difference between two such stresses over 0.012. So C₁₁ = (0.461 − (−0.476))/0.012 = 78.1 GPa. Making the matrix symmetric and giving it the relaxed structure's symmetry changes no entry by more than 0.1 GPa.

| C (GPa) | xx | yy | zz | yz | xz | xy |
| --- | --- | --- | --- | --- | --- | --- |
| xx | 78.1 | 19.4 | 9.3 | −11.0 | −0.1 | 0.0 |
| yy | 19.4 | 46.4 | 22.3 | −25.6 | −0.1 | 0.0 |
| zz | 9.3 | 22.3 | 21.2 | −4.6 | −0.3 | −0.1 |
| yz | −11.0 | −25.6 | −4.6 | 22.0 | 0.0 | −0.1 |
| xz | −0.1 | −0.1 | −0.3 | 0.0 | 12.6 | −9.3 |
| xy | 0.0 | 0.0 | −0.1 | −0.1 | −9.3 | 22.2 |

Its least eigenvalue is 0.9 GPa, so it resists every strain. Its inverse is the compliance S, and one over the sum of S's upper left nine entries is the static bulk modulus under even pressure, 15.3 GPa.

#### Grüneisen parameters

The force constants were calculated again in each of the twelve strained cells. A mode with eigenvector e and angular frequency ω then has γᵢ = −⟨e|∂D/∂εᵢ|e⟩/(2ω²) = −∂ln ω/∂εᵢ, where D is the dynamical matrix, and its volume parameter is the mean of γ along x, y and z. The optical modes at Γ are these. Modes within 0.005 THz share their mean.

| Mode | THz | Mostly | γ xx | γ yy | γ zz | γ volume |
| --- | --- | --- | --- | --- | --- | --- |
| 4 | 0.66 | Fr 89% | 0.04 | −3.20 | −1.00 | −1.39 |
| 5 | 0.73 | Fr 64% | −0.94 | −2.15 | −0.67 | −1.25 |
| 6 | 0.75 | Fr 51% | −0.55 | −4.08 | −0.18 | −1.60 |
| 7 | 0.81 | Fr 99% | 1.57 | −6.06 | −0.08 | −1.52 |
| 8 | 0.90 | Fr 99% | 1.29 | −2.39 | 1.32 | 0.07 |
| 9 | 0.96 | Fr 99% | 1.37 | −2.03 | 1.83 | 0.39 |
| 10 | 1.01 | Pd 54% | 0.40 | −0.57 | −0.07 | −0.08 |
| 11 | 1.12 | Fr 98% | 1.04 | −1.56 | 2.03 | 0.50 |
| 12 | 1.14 | Fr 64% | 1.47 | −2.37 | 0.37 | −0.18 |
| 13 | 1.16 | Fr 76% | 0.14 | −6.50 | 0.30 | −2.02 |
| 14 | 1.19 | Fr 80% | 1.53 | −1.80 | 2.31 | 0.68 |
| 15 | 1.32 | Fr 93% | 0.95 | −4.05 | 1.23 | −0.62 |
| 16 | 1.53 | Pd 59% | −1.11 | −3.70 | 0.21 | −1.53 |
| 17 | 1.58 | Fr 94% | 0.70 | −6.02 | 0.58 | −1.58 |
| 18 | 1.64 | Fr 93% | 0.18 | −3.81 | 0.98 | −0.89 |
| 19 | 1.83 | Fr 78% | −0.46 | −0.26 | 1.52 | 0.27 |
| 20 | 1.86 | Pd 70% | −1.02 | −0.54 | 0.71 | −0.29 |
| 21 | 2.03 | Fr 60% | 0.40 | 1.16 | 2.86 | 1.47 |
| 22 | 2.05 | Pd 75% | 1.40 | −1.61 | 0.68 | 0.16 |
| 23 | 2.14 | Pd 98% | 3.22 | −0.65 | −0.09 | 0.83 |
| 24 | 2.21 | Pd 99% | 3.16 | −0.39 | −0.34 | 0.81 |
| 25 | 2.24 | Pd 72% | −0.10 | −0.39 | −0.52 | −0.34 |
| 26 | 2.39 | Fr 86% | 0.53 | 1.17 | 2.85 | 1.52 |
| 27 | 2.76 | Pd 83% | 0.05 | 0.02 | 0.72 | 0.26 |
| 28 | 2.80 | Pd 88% | 0.32 | 0.14 | 0.84 | 0.43 |
| 29 | 2.87 | Pd 71% | −0.69 | −0.06 | 0.94 | 0.06 |
| 30 | 2.89 | Pd 72% | −0.76 | −0.23 | 0.81 | −0.06 |
| 31 | 2.94 | Pd 63% | −0.32 | −0.23 | 1.09 | 0.18 |
| 32 | 3.27 | Pd 95% | 0.74 | 0.30 | 0.74 | 0.59 |
| 33 | 3.72 | Pd 100% | 3.86 | −0.45 | −0.08 | 1.11 |
| 34 | 3.91 | Pd 98% | 1.85 | 2.05 | 0.90 | 1.60 |
| 35 | 3.95 | Pd 100% | 4.10 | 0.57 | 0.23 | 1.63 |
| 36 | 3.96 | Pd 98% | 2.19 | 1.87 | 1.03 | 1.69 |
| 37 | 3.98 | Pd 96% | 0.30 | 2.97 | 1.61 | 1.63 |
| 38 | 4.77 | Pd 100% | 1.34 | 2.43 | 1.03 | 1.60 |
| 39 | 4.79 | Pd 100% | 1.66 | 2.33 | 1.09 | 1.69 |
| 40 | 5.00 | Pd 100% | 4.38 | −0.11 | −0.20 | 1.36 |
| 41 | 5.12 | Pd 100% | 3.96 | 0.32 | 0.30 | 1.53 |
| 42 | 5.94 | Pd 100% | 0.44 | 3.64 | 1.46 | 1.85 |
| 43 | 6.09 | Pd 100% | 0.91 | 3.52 | 1.54 | 1.99 |
| 44 | 6.24 | Pd 100% | 0.94 | 3.43 | 1.57 | 1.98 |
| 45 | 6.27 | Pd 100% | 1.12 | 3.49 | 1.66 | 2.09 |
| 46 | 6.34 | Pd 100% | 4.38 | 1.07 | 0.37 | 1.94 |
| 47 | 6.44 | Pd 100% | 4.00 | 1.20 | 0.42 | 1.87 |
| 48 | 6.72 | Pd 100% | 3.80 | 1.16 | 0.37 | 1.77 |

Over the whole mesh, with the branches numbered by frequency at each wave vector:

| Branch | Range (THz) | Mean γ | Its standard deviation | Heat capacity at 300 K (k) | Mostly |
| --- | --- | --- | --- | --- | --- |
| 1 | 0.08 to 0.88 | −1.00 | 1.28 | 0.995 | Fr 65% |
| 2 | 0.18 to 0.91 | −1.33 | 1.23 | 0.999 | Fr 80% |
| 3 | 0.30 to 0.98 | −0.98 | 0.99 | 0.999 | Fr 83% |
| 4 | 0.55 to 1.06 | −0.87 | 0.67 | 0.998 | Fr 77% |
| 5 | 0.69 to 1.09 | −1.03 | 0.82 | 0.998 | Fr 78% |
| 6 | 0.76 to 1.13 | −1.41 | 0.90 | 0.998 | Fr 77% |
| 7 | 0.81 to 1.21 | −0.85 | 0.76 | 0.998 | Fr 81% |
| 8 | 0.89 to 1.23 | −0.25 | 0.54 | 0.997 | Fr 87% |
| 9 | 0.92 to 1.29 | −0.35 | 0.73 | 0.997 | Fr 85% |
| 10 | 1.01 to 1.35 | −0.51 | 0.61 | 0.997 | Fr 80% |
| 11 | 1.07 to 1.40 | −0.15 | 0.72 | 0.997 | Fr 81% |
| 12 | 1.10 to 1.49 | −0.66 | 0.69 | 0.996 | Fr 75% |
| 13 | 1.17 to 1.51 | −0.31 | 0.48 | 0.996 | Fr 82% |
| 14 | 1.21 to 1.56 | −0.47 | 0.53 | 0.996 | Fr 78% |
| 15 | 1.30 to 1.61 | −0.47 | 0.60 | 0.995 | Fr 68% |
| 16 | 1.34 to 1.66 | −0.45 | 0.67 | 0.995 | Fr 65% |
| 17 | 1.58 to 1.75 | −0.22 | 0.64 | 0.994 | Fr 71% |
| 18 | 1.63 to 1.83 | 0.26 | 0.60 | 0.994 | Fr 68% |
| 19 | 1.67 to 1.94 | 0.36 | 0.50 | 0.993 | Fr 64% |
| 20 | 1.76 to 2.05 | 0.52 | 0.45 | 0.992 | Fr 52% |
| 21 | 1.83 to 2.11 | 0.84 | 0.51 | 0.992 | Fr 56% |
| 22 | 1.93 to 2.20 | 0.74 | 0.46 | 0.991 | Pd 53% |
| 23 | 2.04 to 2.73 | 0.72 | 0.41 | 0.989 | Pd 72% |
| 24 | 2.14 to 2.74 | 0.45 | 0.50 | 0.987 | Pd 75% |
| 25 | 2.22 to 2.77 | 0.46 | 0.50 | 0.987 | Pd 76% |
| 26 | 2.31 to 2.79 | 0.43 | 0.39 | 0.986 | Pd 85% |
| 27 | 2.55 to 2.84 | 0.31 | 0.30 | 0.984 | Pd 87% |
| 28 | 2.75 to 2.87 | 0.13 | 0.17 | 0.983 | Pd 81% |
| 29 | 2.83 to 2.92 | 0.06 | 0.19 | 0.983 | Pd 84% |
| 30 | 2.86 to 3.04 | 0.36 | 0.33 | 0.982 | Pd 76% |
| 31 | 2.88 to 3.27 | 0.86 | 0.47 | 0.980 | Pd 77% |
| 32 | 3.20 to 3.47 | 1.12 | 0.37 | 0.977 | Pd 97% |
| 33 | 3.31 to 3.77 | 1.46 | 0.26 | 0.973 | Pd 99% |
| 34 | 3.41 to 3.85 | 1.46 | 0.28 | 0.971 | Pd 98% |
| 35 | 3.80 to 4.10 | 1.61 | 0.09 | 0.968 | Pd 99% |
| 36 | 3.96 to 4.27 | 1.63 | 0.07 | 0.965 | Pd 99% |
| 37 | 4.00 to 4.46 | 1.63 | 0.08 | 0.963 | Pd 99% |
| 38 | 4.04 to 4.67 | 1.66 | 0.12 | 0.960 | Pd 100% |
| 39 | 4.33 to 4.88 | 1.67 | 0.10 | 0.956 | Pd 100% |
| 40 | 4.42 to 5.15 | 1.65 | 0.08 | 0.952 | Pd 100% |
| 41 | 4.70 to 5.27 | 1.60 | 0.10 | 0.948 | Pd 100% |
| 42 | 5.17 to 5.93 | 1.83 | 0.08 | 0.935 | Pd 100% |
| 43 | 5.92 to 6.22 | 1.92 | 0.05 | 0.924 | Pd 100% |
| 44 | 5.95 to 6.30 | 1.92 | 0.05 | 0.922 | Pd 100% |
| 45 | 6.28 to 6.56 | 1.95 | 0.04 | 0.918 | Pd 100% |
| 46 | 6.33 to 6.57 | 1.91 | 0.03 | 0.917 | Pd 100% |
| 47 | 6.46 to 6.80 | 1.90 | 0.03 | 0.912 | Pd 100% |
| 48 | 6.65 to 6.83 | 1.89 | 0.06 | 0.909 | Pd 100% |

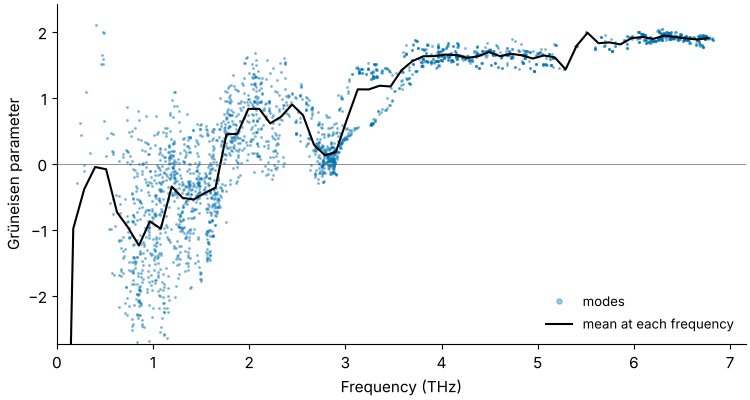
The volume Grüneisen parameters of 2,500 modes of S3 picked at random from the mesh, of which 7 lie outside the plot. A positive one softens as the crystal swells. Modes with a negative one hold 33.0% of the heat capacity at 300 K.

#### Expansion to first order

Warming at a fixed cell builds up a thermal pressure, positive in compression, whose slope with temperature is Σ c·γᵢ/V over the modes, where c is a mode's heat capacity. Letting the cell yield turns that into α = S·Σ c·γ/V. At 300 K, Cv = 2.9272 k per atom and V = 38.045 Å³ per atom, so Cv/V = 1.0623 MPa/K.

| Direction | γ, weighted by heat capacity | Thermal pressure's slope (MPa/K) | α (10⁻⁶/K) |
| --- | --- | --- | --- |
| xx | 1.156 | 1.228 | 21.07 |
| yy | −0.500 | −0.531 | 10.66 |
| zz | 0.773 | 0.821 | 37.53 |
| yz | 1.205 | 1.280 | 88.82 |
| xz | −0.020 | −0.021 | 0.44 |
| xy | 0.010 | 0.011 | 1.26 |

The first three add up to a volume coefficient of 69.3×10⁻⁶/K, and the shears are engineering strains. The tensor's principal values are −22.3, 21.1, 70.5×10⁻⁶/K. Zero-point motion alone swells the static cell by 0.43% in volume. The heat capacity at constant pressure adds T·V·α·C·α, which is 0.1362 k per atom at 300 K.

| T (K) | γ = αBV/Cv | α along a (10⁻⁶/K) | along b | along c | α volume | Volume over the static one (%) | Cp (J/(K mol of atoms)) |
| --- | --- | --- | --- | --- | --- | --- | --- |
| 30 | 1.181 | 8.85 | 1.79 | 33.32 | 32.12 | 0.469 | 9.581 |
| 40 | 1.138 | 10.93 | 3.36 | 39.77 | 40.23 | 0.505 | 12.477 |
| 50 | 1.105 | 12.63 | 4.76 | 43.72 | 46.17 | 0.548 | 14.776 |
| 75 | 1.055 | 15.75 | 7.36 | 48.60 | 55.60 | 0.677 | 18.708 |
| 100 | 1.031 | 17.67 | 8.95 | 50.63 | 60.76 | 0.823 | 20.996 |
| 125 | 1.018 | 18.84 | 9.92 | 51.65 | 63.76 | 0.979 | 22.392 |
| 150 | 1.010 | 19.59 | 10.54 | 52.22 | 65.62 | 1.141 | 23.298 |
| 200 | 1.002 | 20.42 | 11.23 | 52.81 | 67.66 | 1.475 | 24.384 |
| 250 | 0.999 | 20.84 | 11.57 | 53.09 | 68.68 | 1.816 | 25.025 |
| 300 | 0.997 | 21.07 | 11.77 | 53.24 | 69.26 | 2.161 | 25.471 |
| 350 | 0.995 | 21.22 | 11.89 | 53.33 | 69.61 | 2.508 | 25.819 |
| 400 | 0.995 | 21.32 | 11.98 | 53.39 | 69.85 | 2.857 | 26.114 |
| 450 | 0.994 | 21.39 | 12.03 | 53.44 | 70.01 | 3.206 | 26.376 |

Under 30 K the mesh is too coarse for the few modes that count. By 500 K the strain from warming has passed 1.7% in the mean or 3% in one direction, and a theory of first order gives no value.

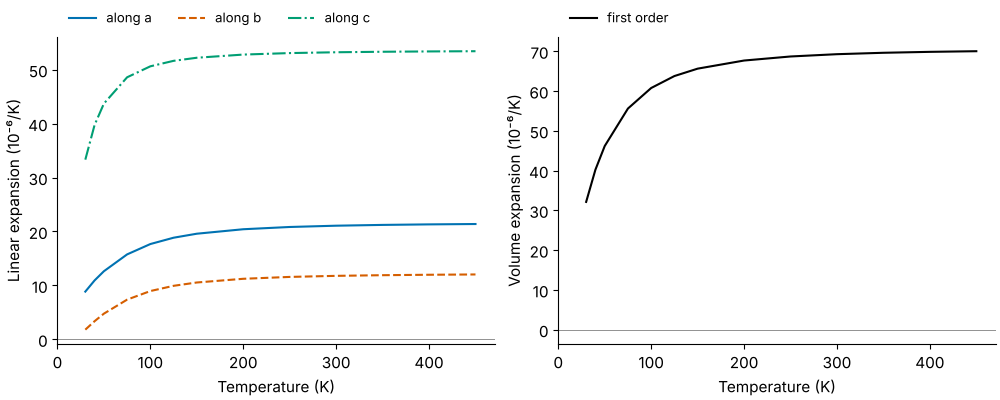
The coefficients of thermal expansion of S3, along the conventional cell's axes to first order (left) and of its volume (right). The first-order curves end before the strain from warming passes 1.7% in the mean or 3% in one direction.

#### The quasi-harmonic approximation over volume

At each of these volumes the cell's shape and the atoms were relaxed in the static potential, and the phonons were calculated again. Energies are in meV per atom, the static one being measured from the static minimum.

| Change (%) | Volume (Å³/atom) | Static energy | Static pressure (GPa) | Lowest mode (THz) | Mean (THz) | Phonons' free energy at 0 K | 300 K | 600 K | 900 K | In the fit |
| --- | --- | --- | --- | --- | --- | --- | --- | --- | --- | --- |
| −3.5 | 36.714 | 1.74 | 0.542 | 0.10 | 2.968 | 18.41 | −73.32 | −255.66 | −478.25 | no |
| −2.0 | 37.284 | 0.34 | 0.234 | 0.13 | 2.958 | 18.35 | −72.76 | −254.52 | −476.53 | no |
| −1.0 | 37.665 | 0.16 | 0.118 | 0.07 | 2.912 | 18.06 | −75.03 | −259.03 | −483.28 | no |
| 0.0 | 38.045 | 0.00 | 0.000 | 0.08 | 2.894 | 17.95 | −75.58 | −260.10 | −484.88 | no |
| 1.0 | 38.426 | 0.18 | −0.152 | 0.07 | 2.867 | 17.79 | −76.42 | −261.77 | −487.39 | no |
| 2.0 | 38.806 | 0.74 | −0.325 | 0.08 | 2.847 | 17.66 | −76.86 | −262.63 | −488.66 | no |
| 3.5 | 39.377 | 2.35 | −0.560 | 0.04 | 2.805 | 17.40 | −78.38 | −265.63 | −493.15 | no |
| 5.0 | 39.947 | 3.43 | −0.414 | 0.08 | 2.811 | 17.44 | −78.53 | −265.93 | −493.61 | no |
| 7.0 | 40.708 | 5.33 | −0.460 | 0.02 | 2.740 | 17.00 | −83.03 | −274.89 | −507.03 | no |
| 9.5 | 41.659 | 6.14 | −0.471 | 0.04 | 2.704 | 16.78 | −84.57 | −277.96 | −511.62 | no |

Modes that are imaginary or under 0.1 THz are left out of the sums, and take their entropy with them. So the fit uses the longest run of volumes round the static one in which a real lowest mode keeps a third of its frequency, the share that is left out changes by under 0.05%, the cell relaxed, and the results lie on smooth curves.

Fewer than five volumes remain, or the least free energy lies outside them even at 0 K, so this route gives no value.

#### Error bars

The first-order calculation was repeated with a supercell of 80 atoms, a mesh of 14×6×4 and strains of ±1.0%. Its lowest mode is 0.10 THz. At 300 K the two runs give the following.

| Run | α along a (10⁻⁶/K) | along b | along c | α volume | γ = αBV/Cv | Static B (GPa) | Cp (J/(K mol of atoms)) | Entropy (J/(K mol of atoms)) |
| --- | --- | --- | --- | --- | --- | --- | --- | --- |
| Main | 21.07 | 11.77 | 53.24 | 69.26 | 1.00 | 15.29 | 25.47 | 49.86 |
| Repeated | 20.82 | 60.24 | 16.30 | 69.23 | 0.99 | 15.23 | 25.36 | 49.87 |

| Value | Source | Arithmetic | Change |
| --- | --- | --- | --- |
| Volume expansion, first order (10⁻⁶/K) | supercell, mesh and strain | 69.23 − 69.26 | −0.03 |
| Grüneisen parameter, αBV/Cv | supercell, mesh and strain | 0.99 − 1.00 | −0.01 |
| Cp (J/(K mol of atoms)) | supercell, mesh and strain | 25.36 − 25.47 | −0.11 |
| Cp (J/(K mol of atoms)) | the expansion's bar | 2 × 0.03/113.88 × 1.13, which is Cp − Cv; 113.88 is the sum of the principal expansions without their signs | 0.00 |
| Vibrational entropy (J/(K mol of atoms)) | supercell, mesh and strain | 49.87 − 49.86 | 0.01 |
| Static bulk modulus (GPa) | supercell, mesh and strain | 15.23 − 15.29 | −0.06 |

A value's bar is the root of the sum of the squares of its changes, and at least one in the last place that is printed.

### The polymorph's values

| At 300 K | Value | Error bar | The bar covers |
| --- | --- | --- | --- |
| Volume expansion, first order (10⁻⁶/K) | 69.3 | ±0.1 | supercell, mesh and strain |
| Grüneisen parameter, αBV/Cv | 1.00 | ±0.01 | supercell, mesh and strain |
| Cp (J/(K mol of atoms)) | 25.47 | ±0.11 | supercell, mesh and strain; the expansion's bar |
| Vibrational entropy (J/(K mol of atoms)) | 49.86 | ±0.01 | supercell, mesh and strain |
| Static bulk modulus (GPa) | 15.3 | ±0.1 | supercell, mesh and strain |
| Cp (J/(g K)) | 0.170 | ±0.001 | supercell, mesh and strain; the expansion's bar |
| Debye temperature of the hot limit, from the mean square frequency (K) | 212 | not calculated | nothing |

The linear expansion of S3 at 300 K, to first order and in 10⁻⁶/K, is:

| Run | Along a | Along b | Along c | Least principal value | Middle | Greatest |
| --- | --- | --- | --- | --- | --- | --- |
| Main | 21.1 | 11.8 | 53.2 | −22.3 | 21.1 | 70.5 |
| Repeated with other settings | 20.8 | 60.2 | 16.3 | −50.6 | 20.8 | 99.0 |

As a test, six supercells were drawn from the harmonic phonons' own distribution of displacements, with zero-point motion. This is the rms force that the harmonic constants miss in them, as a share of the whole, at the first of 100, 300 and 600 K where it passes 40%. A large share need not shift an element's mean frequency much.

| T (K) | All atoms of S3 | Pd | Fr |
| --- | --- | --- | --- |
| 600 | 36% | 35% | 47% |

No bar covers anharmonicity beyond the quasi-harmonic level or the functional's error. The two runs' linear values differ by over half of their range, so the anisotropy isn't resolved. For S3 the route over volume gave too little to compare with, so the expansion's bar lacks the two theories' difference, which may be its largest part. For Fr in S3 47% of the rms force isn't harmonic at 600 K, so that element's motion is rough from there. Values above room temperature assume that the phase survives. The electrons' heat capacity is left out.

## Thermal conductivity of the lattice of polymorph S3

The potential here is PET-MAD (pet-mad-s v1.6.0), an open one that learned r²SCAN and covers these elements. It has no spin–orbit coupling, and no bar covers that. Fr is given a mass of 223.02, and the heat and damage of radioactive decay are left out.

Phonons carry heat in two ways. Each mode travels as a particle until it is scattered, which gives κ = Σ c·v·v·τ/V from its heat capacity c, group velocity v and lifetime τ. Where branches lie closer together than their widths, heat also passes between them like a wave. That second part, the coherence, comes from the terms of the Green–Kubo formula that join two different branches at one wave vector, each weighted by a Lorentzian of their difference in frequency with the sum of their widths. It is negligible in simple crystals, but its share grows with temperature, and it can dominate in large or soft cells. Both need the modes' widths, and so the cubic part of the energy.

### Polymorph S3

The structure (16 atoms in the primitive cell) is at rest in the potential, and its harmonic constants come from a supercell of 144 atoms.

#### How anharmonic it is

Six supercells were drawn at each temperature from the harmonic phonons' own distribution of displacements, with zero-point motion and without modes under 0.3 THz. The measure is the rms of the force that the harmonic constants miss, over the rms of the whole force. Perturbation theory is taken here to be rough where that passes 0.4.

| T (K) | All atoms | Pd | Fr |
| --- | --- | --- | --- |
| 100 | 0.174 | 0.160 | 0.278 |
| 300 | 0.265 | 0.245 | 0.395 |
| 600 | 0.363 | 0.347 | 0.471 |

#### Third-order force constants

Each atom of the primitive cell was moved by ±0.03 Å along each axis, together with each atom within 6.74 Å of it, in a supercell of 80 atoms. That took 18,216 supercells. From the force F on a third atom, Φ = −[F(+,+) − F(+,−) − F(−,+) + F(−,−)]/(4h²), where h is the step. The constants were kept for the 9,238 ordered sets of three atoms, the first in the primitive cell, that all lie within that range of one another. They should not depend on the order of the three, and averaging over the orders changed them by 0.53%. They should also sum to zero over any one atom, since moving the whole crystal costs nothing. The cut-off breaks that rule slightly, and restoring it changed them by 2.10%.

#### Widths

A mode decays into two others, or merges with one, at a rate given by the golden rule, and its width is that rate over 2π. The sum runs over a mesh of 450 wave vectors, of which 226 are distinct, with tetrahedra for the conservation of energy. Natural isotopes add a width that doesn't depend on temperature. Widths here are full widths in THz, and a lifetime is τ = 1/(2π × width). These are the optical modes at Γ. The rule fails for a mode that is wider than its frequency, and overstates the isotopes' width in a flat branch.

| Mode | THz | Width at 100 K | 300 K | 600 K | From isotopes | Lifetime at 300 K (ps) |
| --- | --- | --- | --- | --- | --- | --- |
| 4 | 0.66 | 0.0163 | 0.0503 | 0.1009 | 0.0000 | 3.16 |
| 5 | 0.73 | 0.0216 | 0.0665 | 0.1333 | 0.0000 | 2.39 |
| 6 | 0.75 | 0.0287 | 0.0882 | 0.1768 | 0.0000 | 1.80 |
| 7 | 0.81 | 0.0596 | 0.1829 | 0.3665 | 0.0000 | 0.870 |
| 8 | 0.90 | 0.0146 | 0.0450 | 0.0901 | 0.0000 | 3.54 |
| 9 | 0.96 | 0.0279 | 0.0857 | 0.1719 | 0.0000 | 1.86 |
| 10 | 1.01 | 0.0079 | 0.0247 | 0.0496 | 0.0000 | 6.45 |
| 11 | 1.12 | 0.0179 | 0.0550 | 0.1103 | 0.0000 | 2.89 |
| 12 | 1.14 | 0.0153 | 0.0472 | 0.0947 | 0.0000 | 3.37 |
| 13 | 1.16 | 0.0252 | 0.0766 | 0.1534 | 0.0001 | 2.08 |
| 14 | 1.19 | 0.0235 | 0.0724 | 0.1452 | 0.0000 | 2.20 |
| 15 | 1.32 | 0.0390 | 0.1175 | 0.2351 | 0.0000 | 1.35 |
| 16 | 1.53 | 0.0802 | 0.2408 | 0.4818 | 0.0002 | 0.660 |
| 17 | 1.58 | 0.1175 | 0.3501 | 0.6998 | 0.0000 | 0.454 |
| 18 | 1.64 | 0.1090 | 0.3248 | 0.6492 | 0.0000 | 0.490 |
| 19 | 1.83 | 0.0309 | 0.0951 | 0.1908 | 0.0001 | 1.67 |
| 20 | 1.86 | 0.0171 | 0.0570 | 0.1154 | 0.0016 | 2.71 |
| 21 | 2.03 | 0.0291 | 0.0897 | 0.1799 | 0.0003 | 1.77 |
| 22 | 2.05 | 0.0283 | 0.0896 | 0.1803 | 0.0011 | 1.75 |
| 23 | 2.14 | 0.0272 | 0.0977 | 0.1992 | 0.0003 | 1.63 |
| 24 | 2.21 | 0.0231 | 0.0813 | 0.1653 | 0.0004 | 1.95 |
| 25 | 2.24 | 0.0221 | 0.0692 | 0.1391 | 0.0022 | 2.23 |
| 26 | 2.39 | 0.0380 | 0.1137 | 0.2274 | 0.0001 | 1.40 |
| 27 | 2.76 | 0.0251 | 0.0807 | 0.1627 | 0.0047 | 1.86 |
| 28 | 2.80 | 0.0301 | 0.0982 | 0.1985 | 0.0030 | 1.57 |
| 29 | 2.87 | 0.0176 | 0.0546 | 0.1096 | 0.0085 | 2.52 |
| 30 | 2.89 | 0.0158 | 0.0495 | 0.0995 | 0.0057 | 2.89 |
| 31 | 2.94 | 0.0281 | 0.0851 | 0.1705 | 0.0022 | 1.82 |
| 32 | 3.27 | 0.0251 | 0.0760 | 0.1523 | 0.0092 | 1.87 |
| 33 | 3.72 | 0.0349 | 0.1106 | 0.2228 | 0.0035 | 1.39 |
| 34 | 3.91 | 0.0387 | 0.1230 | 0.2478 | 0.0023 | 1.27 |
| 35 | 3.95 | 0.0310 | 0.1013 | 0.2047 | 0.0027 | 1.53 |
| 36 | 3.96 | 0.0407 | 0.1293 | 0.2604 | 0.0028 | 1.20 |
| 37 | 3.98 | 0.0424 | 0.1297 | 0.2601 | 0.0021 | 1.21 |
| 38 | 4.77 | 0.0376 | 0.1178 | 0.2368 | 0.0037 | 1.31 |
| 39 | 4.79 | 0.0410 | 0.1275 | 0.2563 | 0.0044 | 1.21 |
| 40 | 5.00 | 0.0481 | 0.1426 | 0.2851 | 0.0039 | 1.09 |
| 41 | 5.12 | 0.0422 | 0.1230 | 0.2454 | 0.0035 | 1.26 |
| 42 | 5.94 | 0.0482 | 0.1305 | 0.2583 | 0.0027 | 1.19 |
| 43 | 6.09 | 0.0493 | 0.1321 | 0.2611 | 0.0137 | 1.09 |
| 44 | 6.24 | 0.0516 | 0.1367 | 0.2699 | 0.0020 | 1.15 |
| 45 | 6.27 | 0.0565 | 0.1502 | 0.2965 | 0.0187 | 0.943 |
| 46 | 6.34 | 0.0843 | 0.2210 | 0.4358 | 0.0287 | 0.637 |
| 47 | 6.44 | 0.1665 | 0.4331 | 0.8533 | 0.0032 | 0.365 |
| 48 | 6.72 | 0.0680 | 0.1763 | 0.3471 | 0.0062 | 0.872 |

Over the whole mesh at 300 K, with the branches numbered by frequency and the means weighted by heat capacity:

| Branch | Mean THz | Heat capacity (kJ/(m³ K)) | Mean speed (km/s) | Mean width (THz) | Particle conductivity (mW/(m K)) |
| --- | --- | --- | --- | --- | --- |
| 1 | 0.59 | 22.4 | 0.655 | 0.1056 | 22.7 |
| 2 | 0.70 | 22.6 | 0.636 | 0.1634 | 17.8 |
| 3 | 0.78 | 22.6 | 0.630 | 0.1109 | 25.6 |
| 4 | 0.87 | 22.6 | 0.534 | 0.0619 | 8.3 |
| 5 | 0.94 | 22.6 | 0.494 | 0.0555 | 8.1 |
| 6 | 0.99 | 22.6 | 0.402 | 0.0681 | 4.9 |
| 7 | 1.05 | 22.6 | 0.384 | 0.0601 | 4.2 |
| 8 | 1.09 | 22.6 | 0.361 | 0.0484 | 4.6 |
| 9 | 1.13 | 22.6 | 0.395 | 0.0490 | 4.9 |
| 10 | 1.19 | 22.6 | 0.381 | 0.0515 | 4.9 |
| 11 | 1.26 | 22.6 | 0.353 | 0.0548 | 4.4 |
| 12 | 1.32 | 22.6 | 0.395 | 0.0663 | 4.2 |
| 13 | 1.36 | 22.6 | 0.365 | 0.0811 | 3.0 |
| 14 | 1.42 | 22.6 | 0.395 | 0.1183 | 3.5 |
| 15 | 1.50 | 22.6 | 0.444 | 0.1548 | 9.4 |
| 16 | 1.58 | 22.6 | 0.412 | 0.1952 | 5.6 |
| 17 | 1.67 | 22.5 | 0.311 | 0.3062 | 2.1 |
| 18 | 1.73 | 22.5 | 0.335 | 0.2510 | 1.5 |
| 19 | 1.81 | 22.5 | 0.444 | 0.1907 | 3.0 |
| 20 | 1.90 | 22.5 | 0.438 | 0.1028 | 4.3 |
| 21 | 1.99 | 22.5 | 0.513 | 0.0963 | 7.4 |
| 22 | 2.09 | 22.5 | 0.474 | 0.0933 | 4.9 |
| 23 | 2.27 | 22.4 | 0.807 | 0.0922 | 12.4 |
| 24 | 2.44 | 22.4 | 0.608 | 0.0894 | 7.8 |
| 25 | 2.51 | 22.4 | 0.633 | 0.0864 | 8.2 |
| 26 | 2.61 | 22.4 | 0.704 | 0.0833 | 10.8 |
| 27 | 2.75 | 22.3 | 0.424 | 0.0740 | 4.9 |
| 28 | 2.82 | 22.3 | 0.237 | 0.0732 | 1.3 |
| 29 | 2.87 | 22.3 | 0.160 | 0.0819 | 0.5 |
| 30 | 2.93 | 22.3 | 0.383 | 0.0800 | 3.9 |
| 31 | 3.07 | 22.2 | 0.723 | 0.0809 | 10.0 |
| 32 | 3.31 | 22.2 | 0.578 | 0.0852 | 6.6 |
| 33 | 3.58 | 22.1 | 0.923 | 0.1115 | 11.4 |
| 34 | 3.71 | 22.0 | 0.994 | 0.1119 | 13.5 |
| 35 | 3.93 | 21.9 | 0.993 | 0.1262 | 12.1 |
| 36 | 4.08 | 21.9 | 1.196 | 0.1167 | 17.2 |
| 37 | 4.20 | 21.8 | 1.248 | 0.1200 | 19.5 |
| 38 | 4.38 | 21.8 | 1.065 | 0.1254 | 12.9 |
| 39 | 4.62 | 21.7 | 1.408 | 0.1255 | 20.1 |
| 40 | 4.79 | 21.6 | 1.143 | 0.1282 | 13.8 |
| 41 | 5.02 | 21.5 | 0.960 | 0.1419 | 9.5 |
| 42 | 5.63 | 21.2 | 1.202 | 0.1501 | 13.1 |
| 43 | 6.09 | 21.0 | 0.467 | 0.1643 | 1.8 |
| 44 | 6.21 | 20.9 | 0.427 | 0.1803 | 1.8 |
| 45 | 6.36 | 20.8 | 0.423 | 0.2150 | 1.4 |
| 46 | 6.41 | 20.8 | 0.417 | 0.2329 | 1.0 |
| 47 | 6.61 | 20.7 | 0.409 | 0.2716 | 0.8 |
| 48 | 6.72 | 20.6 | 0.242 | 0.2516 | 0.3 |

The heat capacity comes to 1.06 MJ/(m³ K), and the last column to 0.376 W/(m K). The mean mode moves at 0.59 km/s and has a width of 0.12 THz, against a mean spacing between branches of 6.83/48 = 0.14 THz. Weighted by the particle conductivity, the median speed is 1.27 km/s, the median lifetime 1.8 ps and the median mean free path 2.2 nm.

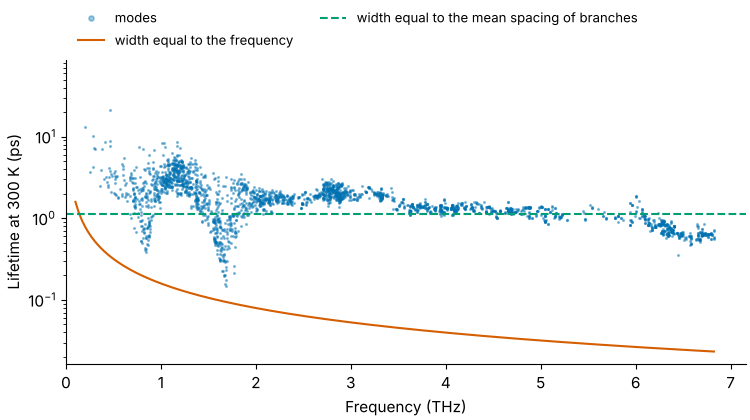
The lifetimes at 300 K of 2,500 modes of S3, picked at random from the mesh's distinct wave vectors. Modes below the dashed line overlap their neighbours, as do some above it where branches crowd. Below the solid line a mode would hardly oscillate, and none of those drawn lies there.

#### The conductivity

Conductivities are in W/(m K). x, y and z are the Cartesian axes in which the conventional cell's unit vectors are a = (1.000, 0.001, −0.002), b = (0.120, 0.993, 0.009), c = (0.001, 0.192, 0.981).

| T (K) | xx | yy | zz | yz | xz | xy | Mean as particles | Mean between branches | Mean in total | Width ÷ frequency, capped at 100%, mean by heat capacity |
| --- | --- | --- | --- | --- | --- | --- | --- | --- | --- | --- |
| 50 | 2.527 | 1.438 | 0.908 | −0.583 | −0.014 | −0.014 | 1.565 | 0.060 | 1.625 | 1.1% |
| 100 | 1.660 | 1.072 | 0.607 | −0.497 | −0.006 | −0.009 | 0.999 | 0.114 | 1.113 | 2.0% |
| 150 | 1.236 | 0.843 | 0.467 | −0.399 | −0.004 | −0.007 | 0.714 | 0.135 | 0.849 | 2.9% |
| 200 | 0.995 | 0.702 | 0.387 | −0.332 | −0.003 | −0.006 | 0.551 | 0.144 | 0.695 | 3.8% |
| 300 | 0.736 | 0.540 | 0.300 | −0.252 | −0.002 | −0.004 | 0.376 | 0.149 | 0.525 | 5.7% |
| 400 | 0.599 | 0.451 | 0.253 | −0.206 | −0.002 | −0.004 | 0.285 | 0.150 | 0.435 | 7.6% |
| 500 | 0.513 | 0.394 | 0.225 | −0.177 | −0.001 | −0.003 | 0.229 | 0.149 | 0.377 | 9.5% |
| 600 | 0.455 | 0.355 | 0.205 | −0.156 | −0.001 | −0.003 | 0.191 | 0.147 | 0.338 | 11.3% |
| 750 | 0.394 | 0.313 | 0.184 | −0.133 | −0.001 | −0.002 | 0.153 | 0.143 | 0.297 | 14.1% |
| 900 | 0.352 | 0.283 | 0.170 | −0.118 | −0.001 | −0.002 | 0.128 | 0.140 | 0.268 | 16.8% |

At 300 K the principal values are 0.141, 0.699 and 0.736, and the terms between branches give 28% of the mean. From 300 to 600 K the mean goes as T to the power −0.64, where particles with a classical heat capacity would give −1. The value at 50 K hangs on few modes, and is the least sure.

With the heat capacity C, the mean conductivity gives the diffusivity κ/C, which sets how fast a change of temperature spreads, and the effusivity √(κC), which sets how much heat a surface takes up.

| T (K) | κ (W/(m K)) | C (MJ/(m³ K)) | Diffusivity (mm²/s) | Effusivity (W √s/(m² K)) |
| --- | --- | --- | --- | --- |
| 100 | 1.11 | 0.901 | 1.24 | 1000 |
| 300 | 0.525 | 1.06 | 0.495 | 750 |
| 600 | 0.338 | 1.08 | 0.312 | 600 |

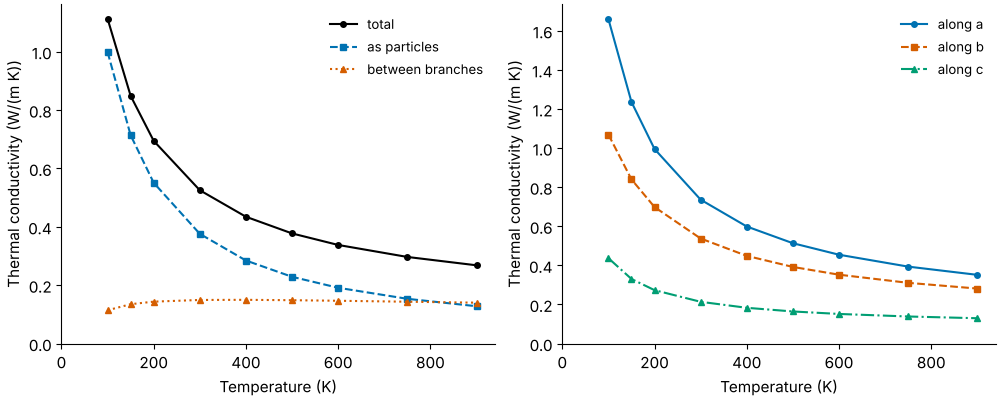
The lattice's thermal conductivity of S3, from the first run (on a mesh, with Lorentzian lines), as the mean over directions with its two parts (left), and in total along the conventional cell's axes (right).

#### Which phonons carry it

| Frequency (THz) | Particle conductivity at 300 K (mW/(m K)) |
| --- | --- |
| 0.00 to 0.34 | 20.1 |
| 0.34 to 0.68 | 42.8 |
| 0.68 to 1.02 | 27.5 |
| 1.02 to 1.36 | 31.3 |
| 1.36 to 1.71 | 17.7 |
| 1.71 to 2.05 | 15.5 |
| 2.05 to 2.39 | 17.4 |
| 2.39 to 2.73 | 29.3 |
| 2.73 to 3.07 | 11.1 |
| 3.07 to 3.41 | 13.9 |
| 3.41 to 3.75 | 18.3 |
| 3.75 to 4.09 | 30.5 |
| 4.09 to 4.44 | 33.7 |
| 4.44 to 4.78 | 29.7 |
| 4.78 to 5.12 | 15.8 |
| 5.12 to 5.46 | 6.0 |
| 5.46 to 5.80 | 6.5 |
| 5.80 to 6.14 | 4.4 |
| 6.14 to 6.48 | 3.0 |
| 6.48 to 6.82 | 1.5 |

| Mean free path up to (nm) | Share of the particle conductivity |
| --- | --- |
| 0.24 | 0.4% |
| 0.48 | 2.2% |
| 0.96 | 9.0% |
| 1.9 | 39.3% |
| 3.9 | 78.5% |
| 7.7 | 88.2% |
| 15 | 93.0% |
| 31 | 95.3% |

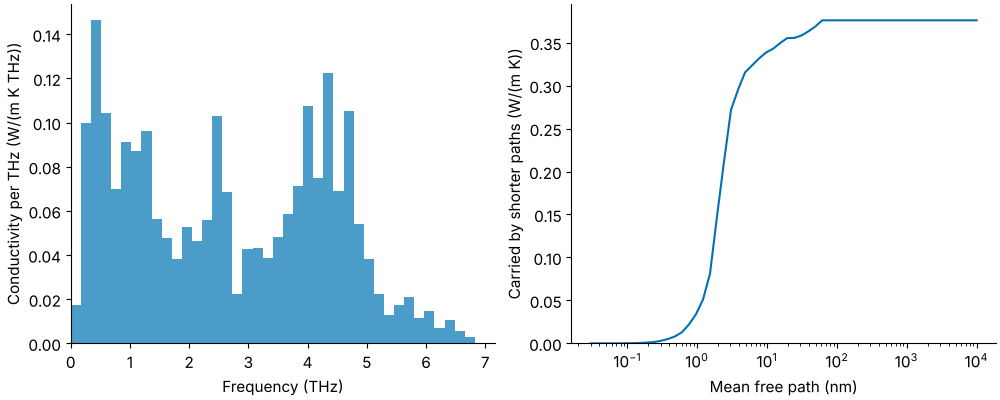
Which phonons of S3 carry the particle part of the conductivity at 300 K, by frequency (left) and accumulated over mean free path (right). Half of it comes from under 2.5 THz, and half from paths shorter than 2.2 nm.

Walls a distance L apart add a rate of about v/L to each mode. This is the mean conductivity with them, taking the terms between branches as unchanged, beside that of an isotopically pure crystal.

| T (K) | Large crystal | L = 10 nm | L = 30 nm | L = 100 nm | L = 1,000 nm | No isotopes |
| --- | --- | --- | --- | --- | --- | --- |
| 100 | 1.11 | 0.654 | 0.857 | 0.998 | 1.10 | 1.15 |
| 300 | 0.525 | 0.436 | 0.483 | 0.509 | 0.523 | 0.530 |
| 600 | 0.338 | 0.310 | 0.325 | 0.333 | 0.337 | 0.339 |

#### Convergence

At 300 K, as means over directions in W/(m K):

| Run | Wave vectors | Range of the constants (Å) | As particles | Between branches | Total |
| --- | --- | --- | --- | --- | --- |
| Main | 450 | 6.74 | 0.376 | 0.149 | 0.525 |
| Coarser mesh | 200 | 6.74 | 0.321 | 0.182 | 0.503 |
| Coarser mesh and shorter range | 200 | 5.44 | 0.344 | 0.182 | 0.526 |

The runs' differences give an error bar on the mean at 300 K. Where the finer mesh gives more, what a mesh misses is taken to go as its spacing.

| Source | Arithmetic | Change (W/(m K)) |
| --- | --- | --- |
| Mesh, carried on to an endless one | (0.525 − 0.503)/(∛(450/200) − 1) | 0.071 |
| Range of the constants | 0.526 − 0.503 | 0.023 |

The root of the sum of their squares is 0.075 W/(m K).

A finite mesh misses the longest sound waves, and relaxation times treat collisions that keep the crystal momentum as if they resisted the flow. Both tend to make the value too low, and leaving out four-phonon scattering and defects makes it too high.

### The polymorph's values

At 300 K the mean is 0.53 ± 0.07 W/(m K). That bar is the mean's alone, and covers the mesh and the range of the third-order constants, but those constants weren't tested against DFT for S3. It doesn't cover the harmonic supercell's size, four-phonon scattering, the shift of frequencies with temperature or defects, which may matter more.

At 300 K S3 conducts 0.736, 0.537 and 0.214 W/(m K) along its conventional axes a, b and c. Half of its particle part comes from mean free paths under 2.2 nm, and grains of 30 nm would bring the mean down to 0.483 W/(m K).

This is the lattice's part alone. If it is a metal, as in the DFT that relaxed it, the electrons carry heat too and scatter the phonons, and both are left out. For Fr in S3 47% of the rms force isn't harmonic at 600 K, so that element's motion is rough from there. The values are for a perfect crystal, and assume that the phase survives at each temperature.



## Local structure and the atoms' vibrations of polymorph S3

The potential here is PET-MAD (pet-mad-s v1.6.0), an open one that learned r²SCAN and covers these elements. It has no spin–orbit coupling, and no bar covers that. Fr is given a mass of 223.02, and the heat and damage of radioactive decay are left out.

Total scattering and X-ray absorption fine structure see distances between atoms, blurred by vibration. Neighbours tend to move together, so the blur is less than their separate motions would give. For two atoms joined by the unit vector d, the mean square relative displacement is σ² = d·U₁·d + d·U₂·d − 2⟨(d·u₁)(d·u₂)⟩, where U is an atom's own mean square displacement and the last term is summed over all the phonons with their phases.

### Polymorph S3

The phonons are PET-MAD's, from a supercell of 144 atoms and a mesh of 18×8×6 wave vectors. Distances are those of its static structure, with no thermal expansion.

#### Near contacts

Each row is a set of contacts that symmetry makes equal, in the first shell of its two elements. Two elements are listed if their shortest distance is within 1.25 times the larger of their nearest-neighbour distances. A shell ends at the widest gap in their distances that begins within 1.35 times the shortest. σ² is in Å². The last column is the share of the two atoms' separate motion at 300 K that their moving together removes.

| Pair | Length (Å) | In the primitive cell | σ² at 20 K | σ² at 100 K | σ² at 200 K | σ² at 300 K | σ² at 450 K | σ² at 600 K | Correlation |
| --- | --- | --- | --- | --- | --- | --- | --- | --- | --- |
| Pd–Pd | 2.631 | 2 | 0.0017 | 0.0022 | 0.0033 | 0.0047 | 0.0069 | 0.0091 | 66% |
| Pd–Pd | 2.636 | 1 | 0.0017 | 0.0021 | 0.0033 | 0.0046 | 0.0068 | 0.0089 | 69% |
| Pd–Pd | 2.639 | 1 | 0.0018 | 0.0022 | 0.0033 | 0.0047 | 0.0069 | 0.0090 | 69% |
| Pd–Pd | 2.646 | 1 | 0.0018 | 0.0023 | 0.0036 | 0.0051 | 0.0075 | 0.0099 | 66% |
| Pd–Pd | 2.646 | 1 | 0.0018 | 0.0023 | 0.0036 | 0.0051 | 0.0074 | 0.0098 | 67% |
| Pd–Pd | 2.647 | 1 | 0.0018 | 0.0023 | 0.0036 | 0.0051 | 0.0075 | 0.0099 | 66% |
| Pd–Pd | 2.648 | 1 | 0.0018 | 0.0023 | 0.0036 | 0.0051 | 0.0075 | 0.0099 | 66% |
| Pd–Pd | 2.651 | 1 | 0.0018 | 0.0023 | 0.0037 | 0.0052 | 0.0076 | 0.0100 | 66% |
| Pd–Pd | 2.655 | 1 | 0.0018 | 0.0023 | 0.0037 | 0.0052 | 0.0076 | 0.0101 | 66% |
| Pd–Pd | 2.655 | 1 | 0.0018 | 0.0023 | 0.0037 | 0.0052 | 0.0076 | 0.0101 | 67% |
| Pd–Pd | 2.657 | 1 | 0.0018 | 0.0023 | 0.0037 | 0.0052 | 0.0076 | 0.0101 | 67% |
| Pd–Pd | 2.657 | 1 | 0.0018 | 0.0024 | 0.0037 | 0.0053 | 0.0077 | 0.0102 | 66% |
| Pd–Pd | 2.657 | 2 | 0.0019 | 0.0024 | 0.0037 | 0.0053 | 0.0077 | 0.0102 | 65% |
| Pd–Pd | 2.658 | 1 | 0.0019 | 0.0024 | 0.0037 | 0.0053 | 0.0077 | 0.0102 | 65% |
| Pd–Pd | 2.669 | 1 | 0.0019 | 0.0024 | 0.0039 | 0.0055 | 0.0081 | 0.0107 | 64% |
| Pd–Pd | 2.676 | 1 | 0.0019 | 0.0025 | 0.0040 | 0.0056 | 0.0083 | 0.0109 | 64% |
| Pd–Pd | 2.683 | 1 | 0.0019 | 0.0025 | 0.0041 | 0.0058 | 0.0085 | 0.0113 | 65% |
| Pd–Pd | 2.685 | 1 | 0.0019 | 0.0026 | 0.0041 | 0.0059 | 0.0086 | 0.0113 | 65% |
| Pd–Pd | 2.689 | 2 | 0.0020 | 0.0026 | 0.0042 | 0.0060 | 0.0087 | 0.0116 | 64% |
| Pd–Pd | 2.723 | 1 | 0.0021 | 0.0029 | 0.0047 | 0.0068 | 0.0099 | 0.0131 | 61% |
| Pd–Pd | 2.724 | 1 | 0.0021 | 0.0029 | 0.0047 | 0.0068 | 0.0100 | 0.0132 | 61% |
| Pd–Pd | 2.737 | 2 | 0.0022 | 0.0030 | 0.0051 | 0.0073 | 0.0107 | 0.0142 | 58% |
| Pd–Pd | 2.744 | 1 | 0.0022 | 0.0031 | 0.0052 | 0.0076 | 0.0111 | 0.0148 | 59% |
| Pd–Pd | 2.745 | 1 | 0.0022 | 0.0031 | 0.0052 | 0.0076 | 0.0111 | 0.0147 | 58% |
| Pd–Pd | 2.745 | 1 | 0.0022 | 0.0032 | 0.0053 | 0.0076 | 0.0112 | 0.0149 | 58% |
| Pd–Pd | 2.746 | 1 | 0.0022 | 0.0032 | 0.0053 | 0.0076 | 0.0112 | 0.0149 | 58% |
| Fr–Pd | 3.252 | 1 | 0.0025 | 0.0045 | 0.0082 | 0.0121 | 0.0180 | 0.0239 | 71% |
| Fr–Pd | 3.266 | 1 | 0.0025 | 0.0045 | 0.0081 | 0.0119 | 0.0178 | 0.0236 | 71% |
| Fr–Pd | 3.271 | 1 | 0.0026 | 0.0047 | 0.0087 | 0.0128 | 0.0190 | 0.0253 | 76% |
| Fr–Pd | 3.274 | 1 | 0.0025 | 0.0045 | 0.0083 | 0.0122 | 0.0181 | 0.0241 | 69% |
| Fr–Pd | 3.281 | 1 | 0.0026 | 0.0047 | 0.0086 | 0.0126 | 0.0187 | 0.0249 | 76% |
| Fr–Pd | 3.285 | 1 | 0.0025 | 0.0045 | 0.0083 | 0.0122 | 0.0181 | 0.0241 | 68% |
| Fr–Pd | 3.502 | 1 | 0.0032 | 0.0078 | 0.0148 | 0.0220 | 0.0329 | 0.0438 | 45% |
| Fr–Pd | 3.509 | 1 | 0.0032 | 0.0076 | 0.0143 | 0.0212 | 0.0317 | 0.0422 | 46% |
| Fr–Pd | 3.513 | 1 | 0.0032 | 0.0077 | 0.0147 | 0.0218 | 0.0325 | 0.0432 | 45% |
| Fr–Pd | 3.516 | 1 | 0.0034 | 0.0081 | 0.0155 | 0.0230 | 0.0343 | 0.0456 | 56% |
| Fr–Pd | 3.517 | 1 | 0.0032 | 0.0076 | 0.0144 | 0.0213 | 0.0318 | 0.0424 | 46% |
| Fr–Pd | 3.518 | 1 | 0.0035 | 0.0083 | 0.0158 | 0.0235 | 0.0351 | 0.0468 | 55% |
| Fr–Pd | 3.590 | 1 | 0.0032 | 0.0078 | 0.0148 | 0.0219 | 0.0328 | 0.0436 | 40% |
| Fr–Pd | 3.607 | 1 | 0.0033 | 0.0080 | 0.0153 | 0.0227 | 0.0338 | 0.0451 | 39% |
| Fr–Pd | 3.613 | 1 | 0.0036 | 0.0089 | 0.0169 | 0.0252 | 0.0376 | 0.0501 | 51% |
| Fr–Pd | 3.621 | 1 | 0.0036 | 0.0092 | 0.0176 | 0.0262 | 0.0392 | 0.0521 | 50% |
| Fr–Pd | 3.622 | 1 | 0.0036 | 0.0091 | 0.0173 | 0.0258 | 0.0385 | 0.0512 | 51% |
| Fr–Pd | 3.624 | 1 | 0.0036 | 0.0090 | 0.0171 | 0.0254 | 0.0380 | 0.0506 | 51% |
| Fr–Pd | 3.643 | 1 | 0.0032 | 0.0076 | 0.0144 | 0.0214 | 0.0319 | 0.0425 | 38% |
| Fr–Pd | 3.649 | 1 | 0.0032 | 0.0075 | 0.0142 | 0.0211 | 0.0315 | 0.0419 | 38% |
| Fr–Pd | 3.649 | 1 | 0.0032 | 0.0076 | 0.0144 | 0.0214 | 0.0319 | 0.0425 | 38% |
| Fr–Pd | 3.652 | 1 | 0.0032 | 0.0076 | 0.0144 | 0.0214 | 0.0319 | 0.0425 | 39% |
| Fr–Pd | 3.783 | 1 | 0.0036 | 0.0093 | 0.0178 | 0.0265 | 0.0396 | 0.0527 | 36% |
| Fr–Pd | 3.786 | 1 | 0.0036 | 0.0095 | 0.0182 | 0.0270 | 0.0404 | 0.0537 | 36% |
| Fr–Pd | 3.787 | 1 | 0.0036 | 0.0094 | 0.0180 | 0.0267 | 0.0399 | 0.0532 | 36% |
| Fr–Pd | 3.793 | 1 | 0.0035 | 0.0093 | 0.0178 | 0.0264 | 0.0395 | 0.0525 | 36% |
| Fr–Pd | 3.822 | 1 | 0.0038 | 0.0102 | 0.0197 | 0.0293 | 0.0438 | 0.0583 | 31% |
| Fr–Pd | 3.828 | 1 | 0.0038 | 0.0099 | 0.0190 | 0.0283 | 0.0423 | 0.0563 | 45% |
| Fr–Pd | 3.840 | 1 | 0.0038 | 0.0099 | 0.0189 | 0.0282 | 0.0421 | 0.0561 | 45% |
| Fr–Pd | 3.845 | 1 | 0.0038 | 0.0104 | 0.0200 | 0.0298 | 0.0445 | 0.0593 | 31% |
| Fr–Pd | 3.885 | 1 | 0.0039 | 0.0104 | 0.0201 | 0.0299 | 0.0447 | 0.0595 | 36% |
| Fr–Pd | 3.890 | 1 | 0.0039 | 0.0103 | 0.0199 | 0.0296 | 0.0443 | 0.0589 | 36% |
| Fr–Pd | 3.901 | 1 | 0.0039 | 0.0104 | 0.0200 | 0.0298 | 0.0445 | 0.0593 | 35% |
| Fr–Pd | 3.905 | 1 | 0.0039 | 0.0104 | 0.0201 | 0.0299 | 0.0447 | 0.0595 | 35% |
| Fr–Pd | 3.937 | 1 | 0.0040 | 0.0109 | 0.0209 | 0.0312 | 0.0466 | 0.0621 | 33% |
| Fr–Pd | 3.941 | 1 | 0.0040 | 0.0109 | 0.0211 | 0.0314 | 0.0470 | 0.0625 | 34% |
| Fr–Pd | 3.984 | 1 | 0.0041 | 0.0113 | 0.0218 | 0.0324 | 0.0485 | 0.0646 | 33% |
| Fr–Pd | 3.991 | 1 | 0.0041 | 0.0112 | 0.0216 | 0.0322 | 0.0482 | 0.0642 | 33% |
| Fr–Pd | 4.004 | 1 | 0.0041 | 0.0115 | 0.0221 | 0.0329 | 0.0492 | 0.0656 | 32% |
| Fr–Pd | 4.011 | 1 | 0.0041 | 0.0115 | 0.0222 | 0.0331 | 0.0496 | 0.0660 | 32% |
| Fr–Pd | 4.167 | 1 | 0.0046 | 0.0136 | 0.0264 | 0.0394 | 0.0590 | 0.0786 | 24% |
| Fr–Pd | 4.171 | 1 | 0.0045 | 0.0132 | 0.0257 | 0.0383 | 0.0573 | 0.0763 | 25% |

Where a shell is narrow, a measurement sees its thermal σ² and the static variance of its lengths added together. By kind, and split at any gap of over 0.2 Å, these are:

| Pair | Contacts in the primitive cell | Mean length (Å) | Static variance (Å²) | Thermal σ² at 20 K (Å²) | At 300 K | Range of lengths (Å) | Range of σ² at 300 K |
| --- | --- | --- | --- | --- | --- | --- | --- |
| Pd–Pd | 30 | 2.679 | 0.0015 | 0.0019 | 0.0058 | 2.631 to 2.746 | 0.0046 to 0.0076 |
| Fr–Pd from 3.25 Å | 6 | 3.271 | 0.0001 | 0.0026 | 0.0123 | 3.252 to 3.285 | 0.0119 to 0.0128 |
| Fr–Pd from 3.50 Å | 36 | 3.767 | 0.0353 | 0.0037 | 0.0272 | 3.502 to 4.171 | 0.0211 to 0.0394 |

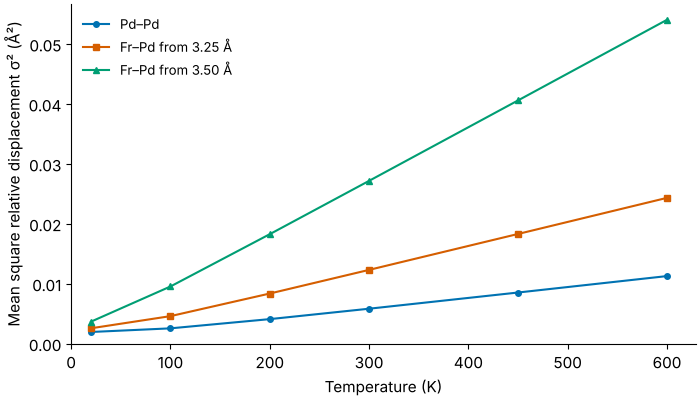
The mean σ² of each kind of near contact in S3. A stiff bond has a small value that rises slowly.

#### Pair distribution

Every pair within 13.5 Å adds a Gaussian of variance σ² at its distance. With ρᵢⱼ(r) the pairs of two elements per Å and per atom, each counted from both of its atoms, ρ the atoms per Å³ and w an element's weight, G(r) = Σ wᵢ·wⱼ·ρᵢⱼ(r)/(⟨w⟩²·r) − 4πr·ρ. Here ρ = 1/38.045. For X-rays w is taken as the atomic number. At 300 K, in 1/Å²:

| r (Å) | X-rays |
| --- | --- |
| 1.20 | −0.40 |
| 1.30 | −0.43 |
| 1.40 | −0.46 |
| 1.50 | −0.50 |
| 1.60 | −0.53 |
| 1.70 | −0.56 |
| 1.80 | −0.59 |
| 1.90 | −0.63 |
| 2.00 | −0.66 |
| 2.10 | −0.69 |
| 2.20 | −0.73 |
| 2.30 | −0.76 |
| 2.40 | −0.79 |
| 2.50 | −0.46 |
| 2.60 | 1.82 |
| 2.70 | 2.55 |
| 2.80 | 0.27 |
| 2.90 | −0.79 |
| 3.00 | −0.93 |
| 3.10 | −0.72 |
| 3.20 | −0.23 |
| 3.30 | 0.10 |
| 3.40 | 0.17 |
| 3.50 | 0.42 |
| 3.60 | 0.72 |
| 3.70 | 0.76 |
| 3.80 | 0.57 |
| 3.90 | 0.25 |
| 4.00 | −0.14 |
| 4.10 | −0.51 |
| 4.20 | −0.74 |
| 4.30 | −0.69 |
| 4.40 | −0.02 |
| 4.50 | 1.40 |
| 4.60 | 1.74 |
| 4.70 | 0.89 |
| 4.80 | 0.47 |
| 4.90 | 0.22 |
| 5.00 | −0.23 |
| 5.10 | −0.48 |
| 5.20 | 0.08 |
| 5.30 | 0.37 |
| 5.40 | −0.30 |
| 5.50 | −0.36 |
| 5.60 | 0.07 |
| 5.70 | 0.32 |
| 5.80 | 0.30 |
| 5.90 | 0.16 |
| 6.00 | −0.03 |
| 6.10 | −0.21 |
| 6.20 | −0.29 |
| 6.30 | −0.35 |
| 6.40 | −0.55 |
| 6.50 | −0.89 |
| 6.60 | −1.24 |
| 6.70 | −1.39 |
| 6.80 | −0.92 |
| 6.90 | 0.45 |
| 7.00 | 0.85 |
| 7.10 | −0.24 |
| 7.20 | −0.71 |
| 7.30 | −0.36 |
| 7.40 | 0.13 |
| 7.50 | 0.45 |
| 7.60 | 0.58 |
| 7.70 | 0.72 |
| 7.80 | 1.18 |
| 7.90 | 1.37 |
| 8.00 | 0.70 |

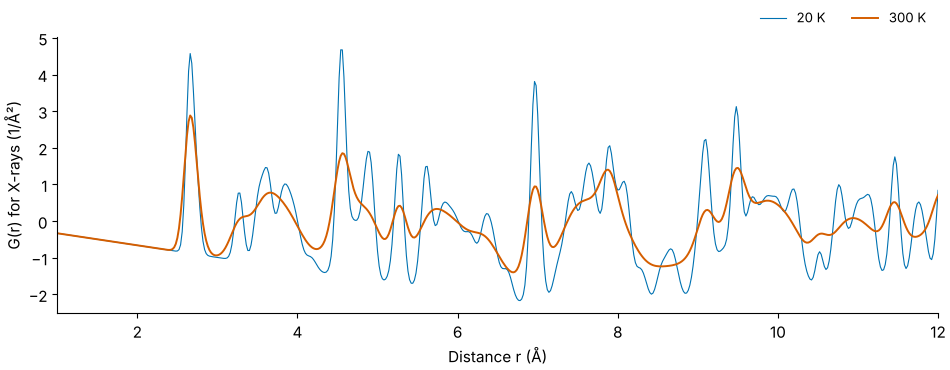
The reduced pair distribution function of S3 at 20 and 300 K, weighted for X-rays. The peaks' widths come from harmonic vibration alone, with no instrument's blur.

#### Kinetic energies and isotopes

An atom's kinetic energy K is half of its share of every mode's energy, and its mean force constant is its mass times its mean square angular frequency. K exceeds the classical 3kT/2 by an amount that, when hot, goes as the force constant over the mass, so among one element's sites the stiffest draws the heavy isotopes most. Modes too soft to count elsewhere are given their classical energy here. For a nominal isotope one unit heavier than the element's mean mass m, whether or not it has one, ln β = (K/kT − 3/2)/(m + 1), to first order in the mass. For the first site below at 300 K that is (40.150/25.852 − 1.5)/(106.42 + 1) = 0.49×10⁻³. Between two phases at equilibrium the difference of their 1000 ln β is the vibrational part of the fractionation, per thousand. In the heaviest elements the nucleus's size matters more.

| Element | Atoms | Nearest neighbour (Å) | K at 20 K (meV) | K at 300 K | K at 600 K | Force constant (N/m) | 1000 ln β at 300 K | At 600 K |
| --- | --- | --- | --- | --- | --- | --- | --- | --- |
| Pd | 1 | 2.639 | 11.828 | 40.150 | 78.248 | 117 | 0.49 | 0.12 |
| Pd | 1 | 2.631 | 11.965 | 40.296 | 78.323 | 130 | 0.55 | 0.14 |
| Pd | 1 | 2.657 | 11.639 | 40.100 | 78.222 | 113 | 0.48 | 0.12 |
| Pd | 1 | 2.636 | 11.825 | 40.152 | 78.249 | 117 | 0.49 | 0.12 |
| Pd | 1 | 2.631 | 11.965 | 40.297 | 78.323 | 130 | 0.55 | 0.14 |
| Pd | 1 | 2.655 | 11.646 | 40.098 | 78.221 | 113 | 0.48 | 0.12 |
| Pd | 1 | 2.646 | 11.899 | 40.324 | 78.337 | 132 | 0.56 | 0.14 |
| Pd | 1 | 2.655 | 11.621 | 40.096 | 78.220 | 112 | 0.47 | 0.12 |
| Pd | 1 | 2.646 | 11.869 | 40.319 | 78.335 | 132 | 0.55 | 0.14 |
| Pd | 1 | 2.651 | 11.557 | 40.077 | 78.210 | 111 | 0.47 | 0.12 |
| Fr | 1 | 3.274 | 5.078 | 38.997 | 77.666 | 39 | 0.04 | 0.01 |
| Fr | 1 | 3.281 | 4.752 | 38.964 | 77.649 | 33 | 0.03 | 0.01 |
| Fr | 1 | 3.266 | 4.825 | 38.977 | 77.656 | 35 | 0.03 | 0.01 |
| Fr | 1 | 3.252 | 4.809 | 38.975 | 77.655 | 35 | 0.03 | 0.01 |
| Fr | 1 | 3.285 | 5.056 | 38.995 | 77.665 | 38 | 0.04 | 0.01 |
| Fr | 1 | 3.271 | 4.729 | 38.962 | 77.648 | 33 | 0.03 | 0.01 |

### Limits

As a test, six supercells were drawn from the harmonic phonons' own distribution of displacements, with zero-point motion. This is the rms force that the harmonic constants miss in them, as a share of the whole, at the first of 100, 300 and 600 K where it passes 40%. A large share need not shift an element's mean frequency much.

| T (K) | All atoms of S3 | Pd | Fr |
| --- | --- | --- | --- |
| 600 | 36% | 35% | 47% |

The motion is harmonic, so the peaks are symmetric. These values have no error bar of their own. For Fr in S3 47% of the rms force isn't harmonic at 600 K, so that element's motion is rough from there. No neutron scattering length is tabulated for Fr in pymatgen, so no G(r) is given for neutrons.
